# Simulated properties of KAsPo3, polymorph S227

The nominal charges in KAsPo3 are K +1, As +5 and Po -2. A structure search gave the polymorphs and their orderings their names. PET-MAD and PET-OMat are open learned potentials, and are named wherever they're used. These logs supplement a report on the compound, whose other calculations supply the inputs that aren't derived here.

S227, an ordered state, as relaxed in r²SCAN+rVV10 with no U, in fractional coordinates:
P1; a 8.490, b 8.623, c 10.976, α 90.2, β 94.1, γ 104.3
K 0.031 0.540 0.108
K 0.642 0.958 0.467
K 0.396 0.913 0.003
K 0.298 0.388 0.496
Po 0.106 0.689 0.751
Po 0.040 0.999 0.626
Po 0.470 0.110 0.716
Po 0.236 0.966 0.329
Po 0.472 0.649 0.236
Po 0.892 0.521 0.415
Po 0.526 0.774 0.733
Po 0.764 0.524 0.827
Po 0.225 0.388 0.858
Po 0.853 0.818 0.253
Po 0.798 0.128 0.110
Po 0.234 0.212 0.132
As 0.793 0.267 0.694
As 0.956 0.132 0.831
As 0.676 0.273 0.294
As 0.551 0.398 0.126
K has 6 to 9 Po at 3.42–4.46 Å (uncounted ones from 4.31); As has 2 Po at 2.72–2.78 Å; As–As contacts of 2.44–2.46 Å; Po–Po contacts of 3.04–3.23 Å.
By those neighbours, the K polyhedra share corners, edges and faces with one another and form a three-dimensional network; no two As share an anion. All the bonds between cations and anions together form a three-dimensional network.

A calculation below may use another cell or other axes, or relax the structure again.

## Powder patterns and thermal motion of polymorph S227

DFT here is VASP in r²SCAN+rVV10.

The potential here is PET-MAD (pet-mad-s v1.6.0), an open one that learned r²SCAN and covers these elements. It has no spin–orbit coupling, and no bar covers that. Po is given a mass of 208.98, and the heat and damage of radioactive decay are left out.

A powder pattern is how a laboratory would recognise the phase. The lines' places follow from the cell by Bragg's law, λ = 2d sin θ, and their strengths from the structure factor F = Σ f·exp(−2π² g·U·g)·exp(2πi g·r), summed over the atoms. Here g is the reciprocal vector of length 1/d, r an atom's place, U its tensor of mean square displacements, and f its scattering strength. For X-rays f starts at the atomic number and falls with sin θ/λ, and for neutrons it's a fixed length, which doesn't grow with the atomic number. Both come from standard tables for neutral, natural atoms. The wavelength is set to λ = 1.5406 Å (copper Kα₁) throughout.

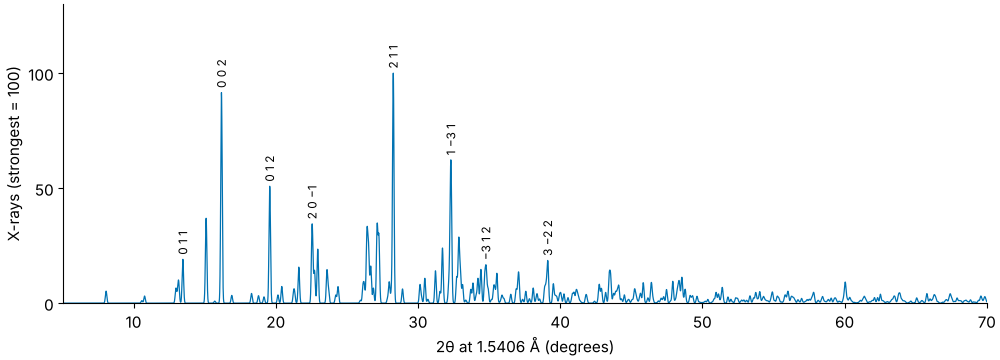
The calculated powder pattern of S227, for X-rays. Lines are given a full width of 0.12°, and some strong peaks are labelled, in the conventional cell of S227, by the reflection that adds the most at their top.

### Polymorph S227

DFT's static cell, in P1, has a = 8.490, b = 8.623 and c = 10.976 Å, with α = 90.2°, β = 94.1° and γ = 104.3°. No thermal expansion could be calculated for it, so that cell is used, and a warm sample's lines would shift.

#### Thermal motion

An atom of mass m has U = Σ E·e·e*/(m·ω²), averaged over the mesh's wave vectors and summed over the branches, where E is a mode's energy with its zero-point part and e the atom's part of its eigenvector. These come from PET-MAD's harmonic phonons, on a mesh of 12×10×8. A finite mesh misses a little of the longest waves' motion. At 300 K the distinct sites have the following, in Å², with B = 8π²U for the mean.

| Element and Wyckoff letter | x | y | z | Least U | Middle | Greatest | Mean U | B |
| --- | --- | --- | --- | --- | --- | --- | --- | --- |
| K a | 0.0315 | 0.5395 | 0.1081 | 0.0399 | 0.0576 | 0.1409 | 0.0794 | 6.27 |
| K a | 0.6418 | 0.9585 | 0.4669 | 0.0350 | 0.0486 | 0.0683 | 0.0507 | 4.00 |
| K a | 0.3961 | 0.9132 | 0.0033 | 0.0396 | 0.0493 | 0.1142 | 0.0677 | 5.35 |
| K a | 0.2976 | 0.3883 | 0.4959 | 0.0499 | 0.0933 | 0.1289 | 0.0907 | 7.16 |
| As a | 0.7928 | 0.2667 | 0.6940 | 0.0254 | 0.0424 | 0.0443 | 0.0374 | 2.95 |
| As a | 0.9561 | 0.1325 | 0.8313 | 0.0252 | 0.0409 | 0.0536 | 0.0399 | 3.15 |
| As a | 0.6762 | 0.2732 | 0.2940 | 0.0312 | 0.0462 | 0.0595 | 0.0456 | 3.60 |
| As a | 0.5514 | 0.3983 | 0.1265 | 0.0266 | 0.0358 | 0.0522 | 0.0382 | 3.02 |
| Po a | 0.1062 | 0.6886 | 0.7511 | 0.0255 | 0.0387 | 0.0464 | 0.0368 | 2.91 |
| Po a | 0.0398 | 0.9990 | 0.6259 | 0.0265 | 0.0283 | 0.0793 | 0.0447 | 3.53 |
| Po a | 0.4704 | 0.1105 | 0.7162 | 0.0247 | 0.0293 | 0.0502 | 0.0347 | 2.74 |
| Po a | 0.2358 | 0.9659 | 0.3286 | 0.0319 | 0.0433 | 0.1334 | 0.0695 | 5.49 |
| Po a | 0.4715 | 0.6489 | 0.2361 | 0.0316 | 0.0412 | 0.0749 | 0.0492 | 3.89 |
| Po a | 0.8918 | 0.5214 | 0.4151 | 0.0285 | 0.0500 | 0.2898 | 0.1228 | 9.69 |
| Po a | 0.5265 | 0.7740 | 0.7330 | 0.0283 | 0.0335 | 0.0419 | 0.0346 | 2.73 |
| Po a | 0.7640 | 0.5235 | 0.8274 | 0.0266 | 0.0319 | 0.0799 | 0.0461 | 3.64 |
| Po a | 0.2250 | 0.3880 | 0.8578 | 0.0283 | 0.0325 | 0.0449 | 0.0352 | 2.78 |
| Po a | 0.8534 | 0.8177 | 0.2531 | 0.0296 | 0.0523 | 0.0652 | 0.0490 | 3.87 |
| Po a | 0.7976 | 0.1277 | 0.1100 | 0.0273 | 0.0388 | 0.0895 | 0.0519 | 4.10 |
| Po a | 0.2345 | 0.2122 | 0.1316 | 0.0260 | 0.0348 | 0.0726 | 0.0445 | 3.51 |

| T (K) | Mean U of K | Mean U of As | Mean U of Po |
| --- | --- | --- | --- |
| 0 | 0.0064 | 0.0029 | 0.0023 |
| 100 | 0.0249 | 0.0139 | 0.0174 |
| 200 | 0.0484 | 0.0270 | 0.0344 |
| 300 | 0.0721 | 0.0403 | 0.0516 |
| 400 | 0.0960 | 0.0536 | 0.0688 |
| 600 | 0.1437 | 0.0803 | 0.1031 |
| 900 | 0.2155 | 0.1204 | 0.1546 |

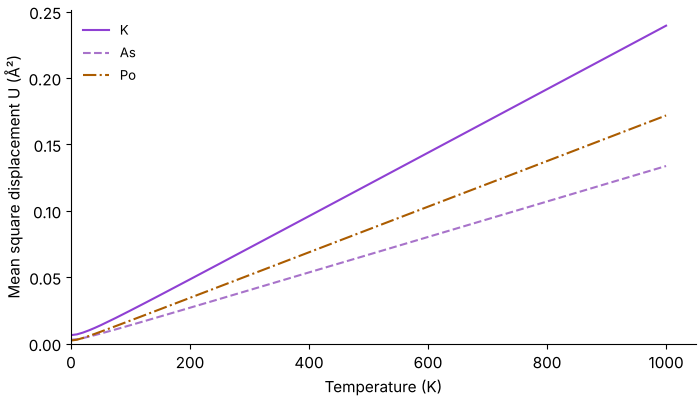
The harmonic mean square displacement along one direction in S227, averaged over directions and over each element's atoms. What remains at 0 K is zero-point motion.

#### The strongest X-ray line, worked through

For 2 1 1, d = 3.1551 Å, so 2θ = 28.26° and sin θ/λ = 0.1585 per Å. Each element's sum is over its atoms in the calculated cell of 20, and holds their phases and thermal factors.

| Element | f (electrons) | Sum, real part | Imaginary part |
| --- | --- | --- | --- |
| K | 14.99 | −1.426 | −2.385 |
| As | 27.93 | −0.102 | −2.046 |
| Po | 74.37 | 0.121 | −9.631 |

Adding f times each sum gives |F| = 809.3 electrons. The line's strength is |F|² times the number of equivalent reflections, 2, times the Lorentz and polarisation factor (1 + cos²2θ)/(sin²θ·cos θ) = 30.7.

#### Lines

From 2θ = 3.1° to 70°, 271 distinct reflections reach 1% of the strongest for X-rays. These are the 150 strongest. Reflections that overlap are listed apart.

| h k l | d (Å) | 2θ (°) | Equivalents | X-ray F (electrons) | X-ray strength (strongest = 100) |
| --- | --- | --- | --- | --- | --- |
| 0 0 1 | 10.9450 | 8.07 | 2 | 53.4 | 5.7 |
| 1 0 0 | 8.2033 | 10.78 | 2 | 55.0 | 3.4 |
| 1 0 −1 | 6.8151 | 12.98 | 2 | 95.1 | 6.9 |
| 1 −1 0 | 6.7497 | 13.11 | 2 | 77.2 | 4.5 |
| 0 1 −1 | 6.7141 | 13.18 | 2 | 109.0 | 8.8 |
| 0 1 1 | 6.5688 | 13.47 | 2 | 171.0 | 20.7 |
| −1 1 1 | 5.8604 | 15.11 | 2 | 267.4 | 40.1 |
| 0 0 2 | 5.4725 | 16.18 | 2 | 452.0 | 99.5 |
| 1 1 0 | 5.2391 | 16.91 | 2 | 90.7 | 3.7 |
| 1 1 −1 | 4.8446 | 18.30 | 2 | 110.1 | 4.6 |
| 1 0 −2 | 4.7195 | 18.79 | 2 | 99.2 | 3.5 |
| 0 1 −2 | 4.6260 | 19.17 | 2 | 89.7 | 2.8 |
| 0 1 2 | 4.5308 | 19.58 | 2 | 409.6 | 55.3 |
| 1 0 2 | 4.4020 | 20.16 | 2 | 111.7 | 3.9 |
| −1 1 2 | 4.3446 | 20.43 | 2 | 161.6 | 7.9 |
| 0 2 0 | 4.1766 | 21.26 | 2 | 127.9 | 4.5 |
| 1 −1 2 | 4.1629 | 21.33 | 2 | 102.2 | 2.9 |
| 2 −1 0 | 4.1069 | 21.62 | 2 | 241.4 | 15.6 |
| 2 0 −1 | 3.9395 | 22.55 | 2 | 349.1 | 29.9 |
| 0 2 −1 | 3.9320 | 22.60 | 2 | 171.5 | 7.2 |
| −2 1 1 | 3.9290 | 22.61 | 2 | 124.1 | 3.8 |
| −1 2 1 | 3.9113 | 22.72 | 2 | 142.0 | 4.9 |
| 1 1 −2 | 3.9080 | 22.74 | 2 | 206.1 | 10.3 |
| 1 −2 1 | 3.8710 | 22.96 | 2 | 316.9 | 23.8 |
| 2 −1 1 | 3.7664 | 23.60 | 2 | 261.1 | 15.2 |
| 2 0 1 | 3.7492 | 23.71 | 2 | 164.1 | 6.0 |
| 1 1 2 | 3.6718 | 24.22 | 2 | 133.7 | 3.8 |
| 0 0 3 | 3.6483 | 24.38 | 2 | 193.3 | 7.8 |
| 2 0 −2 | 3.4076 | 26.13 | 2 | 196.9 | 7.0 |
| 1 2 0 | 3.3968 | 26.21 | 2 | 193.7 | 6.7 |
| 2 −2 0 | 3.3748 | 26.39 | 2 | 207.4 | 7.6 |
| 0 1 −3 | 3.3715 | 26.41 | 2 | 338.4 | 20.2 |
| 2 1 0 | 3.3661 | 26.46 | 2 | 234.6 | 9.7 |
| 0 2 −2 | 3.3571 | 26.53 | 2 | 359.3 | 22.5 |
| −1 2 2 | 3.3385 | 26.68 | 2 | 315.9 | 17.2 |
| 0 1 3 | 3.3159 | 26.87 | 2 | 204.4 | 7.1 |
| 1 −2 2 | 3.2886 | 27.09 | 2 | 120.2 | 2.4 |
| 0 2 2 | 3.2844 | 27.13 | 2 | 261.4 | 11.4 |
| 2 1 −1 | 3.2835 | 27.14 | 2 | 368.2 | 22.6 |
| −1 1 3 | 3.2697 | 27.25 | 2 | 420.2 | 29.1 |
| 2 −2 1 | 3.1861 | 27.98 | 2 | 227.9 | 8.1 |
| 2 0 2 | 3.1696 | 28.13 | 2 | 182.3 | 5.1 |
| 2 1 1 | 3.1551 | 28.26 | 2 | 809.3 | 100.0 |
| 1 −1 3 | 3.1525 | 28.29 | 2 | 248.7 | 9.4 |
| 1 1 −3 | 3.0855 | 28.91 | 2 | 215.0 | 6.7 |
| 2 1 −2 | 2.9625 | 30.14 | 2 | 252.9 | 8.5 |
| 1 2 −2 | 2.9524 | 30.25 | 2 | 140.6 | 2.6 |
| −2 2 2 | 2.9302 | 30.48 | 2 | 300.8 | 11.8 |
| 1 −3 0 | 2.8616 | 31.23 | 2 | 352.1 | 15.3 |
| 2 0 −3 | 2.8340 | 31.54 | 2 | 211.7 | 5.4 |
| −2 1 3 | 2.8189 | 31.72 | 2 | 186.2 | 4.1 |
| 2 −2 2 | 2.8181 | 31.73 | 2 | 418.0 | 20.8 |
| 2 1 2 | 2.7805 | 32.17 | 2 | 179.4 | 3.7 |
| 0 2 −3 | 2.7791 | 32.18 | 2 | 198.1 | 4.5 |
| −3 1 1 | 2.7718 | 32.27 | 2 | 239.9 | 6.6 |
| −1 3 1 | 2.7705 | 32.29 | 2 | 495.6 | 28.2 |
| 1 −3 1 | 2.7665 | 32.33 | 2 | 529.4 | 32.1 |
| −1 2 3 | 2.7652 | 32.35 | 2 | 315.4 | 11.4 |
| 3 0 0 | 2.7344 | 32.72 | 2 | 325.8 | 11.8 |
| 1 −2 3 | 2.7228 | 32.87 | 2 | 508.3 | 28.5 |
| 0 2 3 | 2.7173 | 32.94 | 2 | 177.4 | 3.5 |
| 0 3 −1 | 2.7132 | 32.99 | 2 | 343.5 | 12.9 |
| 3 0 −1 | 2.7012 | 33.14 | 2 | 281.9 | 8.6 |
| 1 0 −4 | 2.6564 | 33.71 | 2 | 248.4 | 6.4 |
| 2 −1 3 | 2.6445 | 33.87 | 2 | 302.3 | 9.5 |
| 2 −3 0 | 2.6263 | 34.11 | 2 | 147.7 | 2.2 |
| 0 1 −4 | 2.6179 | 34.22 | 2 | 326.5 | 10.8 |
| 3 −2 0 | 2.6027 | 34.43 | 2 | 388.5 | 15.1 |
| 0 1 4 | 2.5830 | 34.70 | 2 | 320.3 | 10.1 |
| −3 1 2 | 2.5763 | 34.79 | 2 | 381.8 | 14.2 |
| −3 2 1 | 2.5656 | 34.94 | 2 | 193.1 | 3.6 |
| 1 0 4 | 2.5389 | 35.32 | 2 | 219.7 | 4.6 |
| −1 3 2 | 2.5389 | 35.32 | 2 | 155.0 | 2.3 |
| 1 −3 2 | 2.5328 | 35.41 | 2 | 228.5 | 4.9 |
| 3 0 −2 | 2.5232 | 35.55 | 2 | 387.4 | 14.0 |
| 1 −1 4 | 2.4981 | 35.92 | 2 | 172.3 | 2.7 |
| 1 3 0 | 2.4576 | 36.53 | 2 | 196.1 | 3.4 |
| 3 −1 2 | 2.4339 | 36.90 | 2 | 270.7 | 6.3 |
| 2 2 −2 | 2.4223 | 37.08 | 2 | 353.2 | 10.6 |
| 2 1 3 | 2.3909 | 37.59 | 2 | 236.3 | 4.6 |
| 2 0 −4 | 2.3597 | 38.10 | 2 | 298.0 | 7.1 |
| 2 −3 2 | 2.3434 | 38.38 | 2 | 225.0 | 4.0 |
| 0 2 −4 | 2.3130 | 38.91 | 2 | 297.1 | 6.7 |
| 2 2 2 | 2.3075 | 39.00 | 2 | 195.2 | 2.9 |
| −3 1 3 | 2.3071 | 39.01 | 2 | 219.0 | 3.6 |
| −1 2 4 | 2.3031 | 39.08 | 2 | 265.1 | 5.3 |
| 3 −2 2 | 2.2997 | 39.14 | 2 | 473.3 | 16.9 |
| 1 3 −2 | 2.2785 | 39.52 | 2 | 347.8 | 8.9 |
| 0 2 4 | 2.2654 | 39.76 | 2 | 197.4 | 2.8 |
| −1 3 3 | 2.2548 | 39.95 | 2 | 214.7 | 3.3 |
| 3 −3 0 | 2.2499 | 40.04 | 2 | 233.2 | 3.9 |
| 0 3 −3 | 2.2380 | 40.26 | 2 | 249.0 | 4.4 |
| −3 3 1 | 2.2230 | 40.55 | 2 | 193.4 | 2.6 |
| 1 3 2 | 2.2071 | 40.85 | 2 | 247.5 | 4.2 |
| 2 0 4 | 2.2010 | 40.97 | 2 | 265.9 | 4.8 |
| 2 2 −3 | 2.1936 | 41.12 | 2 | 268.9 | 4.9 |
| 0 3 3 | 2.1896 | 41.19 | 2 | 197.2 | 2.6 |
| −2 3 3 | 2.1591 | 41.80 | 2 | 196.4 | 2.5 |
| −3 3 2 | 2.1136 | 42.75 | 2 | 329.2 | 6.7 |
| −4 1 1 | 2.1070 | 42.89 | 2 | 200.8 | 2.5 |
| 0 1 5 | 2.1058 | 42.91 | 2 | 239.7 | 3.5 |
| 3 1 −3 | 2.0927 | 43.20 | 2 | 288.8 | 5.0 |
| 2 −2 4 | 2.0815 | 43.44 | 2 | 233.9 | 3.3 |
| 1 2 4 | 2.0810 | 43.45 | 2 | 300.0 | 5.4 |
| 2 3 0 | 2.0767 | 43.55 | 2 | 367.7 | 8.0 |
| 1 0 5 | 2.0764 | 43.55 | 2 | 248.6 | 3.7 |
| 2 2 3 | 2.0677 | 43.75 | 2 | 259.0 | 3.9 |
| 2 3 −1 | 2.0612 | 43.89 | 2 | 214.5 | 2.7 |
| 0 4 −1 | 2.0599 | 43.92 | 2 | 199.1 | 2.3 |
| 1 −1 5 | 2.0561 | 44.00 | 2 | 228.8 | 3.0 |
| 4 0 0 | 2.0508 | 44.12 | 2 | 278.5 | 4.5 |
| −3 1 4 | 2.0338 | 44.51 | 2 | 262.8 | 3.9 |
| −1 4 2 | 2.0032 | 45.23 | 2 | 323.1 | 5.7 |
| 1 3 3 | 1.9992 | 45.32 | 2 | 251.8 | 3.4 |
| −2 1 5 | 1.9854 | 45.66 | 2 | 278.3 | 4.1 |
| 2 3 −2 | 1.9781 | 45.84 | 2 | 390.0 | 8.0 |
| −4 2 2 | 1.9645 | 46.17 | 2 | 216.3 | 2.4 |
| −2 4 2 | 1.9557 | 46.39 | 2 | 288.0 | 4.3 |
| 2 2 −4 | 1.9540 | 46.43 | 2 | 266.6 | 3.6 |
| 0 2 5 | 1.9210 | 47.28 | 2 | 242.2 | 2.9 |
| 1 4 0 | 1.9134 | 47.48 | 2 | 363.1 | 6.4 |
| 1 4 −1 | 1.8972 | 47.91 | 2 | 274.9 | 3.6 |
| 3 −1 4 | 1.8964 | 47.93 | 2 | 344.0 | 5.7 |
| 2 −1 5 | 1.8822 | 48.32 | 2 | 266.7 | 3.3 |
| −4 3 1 | 1.8799 | 48.38 | 2 | 375.8 | 6.6 |
| 4 0 2 | 1.8746 | 48.52 | 2 | 308.0 | 4.4 |
| 2 0 5 | 1.8735 | 48.56 | 2 | 230.8 | 2.5 |
| 1 4 1 | 1.8727 | 48.58 | 2 | 374.0 | 6.5 |
| 3 0 4 | 1.8652 | 48.78 | 2 | 238.2 | 2.6 |
| 3 −4 1 | 1.8649 | 48.79 | 2 | 289.7 | 3.8 |
| −1 4 3 | 1.8530 | 49.13 | 2 | 261.2 | 3.1 |
| 4 −3 1 | 1.8461 | 49.32 | 2 | 256.2 | 2.9 |
| 0 1 −6 | 1.7907 | 50.96 | 2 | 248.9 | 2.6 |
| 1 4 2 | 1.7850 | 51.13 | 2 | 321.8 | 4.3 |
| 4 −1 3 | 1.7764 | 51.40 | 2 | 336.4 | 4.6 |
| 2 3 3 | 1.7636 | 51.80 | 2 | 269.1 | 2.9 |
| −2 3 5 | 1.7041 | 53.75 | 2 | 277.2 | 2.8 |
| −4 2 4 | 1.6955 | 54.04 | 2 | 341.9 | 4.2 |
| 1 3 −5 | 1.6703 | 54.93 | 2 | 331.6 | 3.9 |
| 1 −2 6 | 1.6613 | 55.25 | 2 | 267.4 | 2.5 |
| 5 0 −1 | 1.6408 | 56.00 | 2 | 276.3 | 2.6 |
| 5 −2 1 | 1.6392 | 56.06 | 2 | 265.4 | 2.4 |
| 3 −5 1 | 1.5925 | 57.85 | 2 | 320.1 | 3.2 |
| 4 2 2 | 1.5776 | 58.46 | 2 | 291.4 | 2.6 |
| 5 1 0 | 1.5393 | 60.06 | 2 | 288.4 | 2.4 |
| 1 −4 5 | 1.5387 | 60.08 | 2 | 304.4 | 2.7 |
| 4 3 −1 | 1.4845 | 62.52 | 2 | 304.8 | 2.4 |
| 3 −5 3 | 1.4646 | 63.46 | 2 | 304.5 | 2.4 |
| 1 −5 4 | 1.4629 | 63.55 | 2 | 301.3 | 2.3 |
| 1 5 −3 | 1.4555 | 63.91 | 2 | 303.1 | 2.3 |

### Limits

As a test, six supercells were drawn from the harmonic phonons' own distribution of displacements, with zero-point motion. This is the rms force that the harmonic constants miss in them, as a share of the whole, at the first of 100, 300 and 600 K where it passes 40%. A large share need not shift an element's mean frequency much.

| T (K) | All atoms of S227 | K | As | Po |
| --- | --- | --- | --- | --- |
| 300 | 41% | 45% | 34% | 44% |

Texture, absorption, anomalous scattering and diffuse scattering are left out. The peaks' angles have no error bar, since PET-MAD's relaxed structure is too far from DFT's for their lines to be compared. No thermal expansion could be calculated for S227, so its cell is the static one, and a warm sample's lines would shift. For these phonons DFT's structure of S227 was relaxed afresh in PET-MAD, which changed it by 4.4% in volume and up to 1.21 Å in an atom's place. Only the thermal motion and expansion come from the result, which can differ from the search's structure too. With the force constants interpolated between the supercell's own wave vectors, S227 has imaginary modes down to 0.47i THz, which are left out of any sum that meets them. At q = (0, 0, −1/2) in the conventional cell's reciprocal axes, interpolation gives 0.47i THz, and a supercell that holds that wave vector gives 0.22 THz. So that mode is an artefact of the interpolation. False softness tends to overstate the atoms' thermal motion, and makes other values that hang on the lowest modes less sure. In S227 41% of the rms force at 300 K isn't harmonic, so its values at that temperature and above are rough. No separate long-range electric term is added to the phonons, so the splitting of longitudinal from transverse optical modes is missing at Γ and rough near it. No neutron scattering length is tabulated for Po in pymatgen, so there is no neutron pattern.

## Local structure and the atoms' vibrations of polymorph S227

The potential here is PET-MAD (pet-mad-s v1.6.0), an open one that learned r²SCAN and covers these elements. It has no spin–orbit coupling, and no bar covers that. Po is given a mass of 208.98, and the heat and damage of radioactive decay are left out.

Total scattering and X-ray absorption fine structure see distances between atoms, blurred by vibration. Neighbours tend to move together, so the blur is less than their separate motions would give. For two atoms joined by the unit vector d, the mean square relative displacement is σ² = d·U₁·d + d·U₂·d − 2⟨(d·u₁)(d·u₂)⟩, where U is an atom's own mean square displacement and the last term is summed over all the phonons with their phases.

### Polymorph S227

The phonons are PET-MAD's, from a supercell of 160 atoms and a mesh of 12×10×8 wave vectors. Distances are those of its static structure, with no thermal expansion.

#### Near contacts

Each row is a set of contacts that symmetry makes equal, in the first shell of its two elements. Two elements are listed if their shortest distance is within 1.25 times the larger of their nearest-neighbour distances. A shell ends at the widest gap in their distances that begins within 1.35 times the shortest. σ² is in Å². The last column is the share of the two atoms' separate motion at 300 K that their moving together removes.

| Pair | Length (Å) | In the primitive cell | σ² at 20 K | σ² at 100 K | σ² at 200 K | σ² at 300 K | σ² at 450 K | σ² at 600 K | Correlation |
| --- | --- | --- | --- | --- | --- | --- | --- | --- | --- |
| K–As | 3.329 | 1 | 0.0056 | 0.0103 | 0.0184 | 0.0270 | 0.0400 | 0.0532 | 69% |
| K–As | 3.450 | 1 | 0.0067 | 0.0136 | 0.0250 | 0.0369 | 0.0549 | 0.0730 | 49% |
| K–As | 3.559 | 1 | 0.0082 | 0.0192 | 0.0361 | 0.0535 | 0.0798 | 0.1062 | 39% |
| K–As | 3.739 | 1 | 0.0120 | 0.0352 | 0.0681 | 0.1015 | 0.1519 | 0.2023 | 30% |
| K–As | 3.874 | 1 | 0.0137 | 0.0460 | 0.0897 | 0.1339 | 0.2004 | 0.2670 | 24% |
| K–As | 4.125 | 1 | 0.0073 | 0.0154 | 0.0287 | 0.0423 | 0.0631 | 0.0839 | 51% |
| K–As | 4.311 | 1 | 0.0131 | 0.0397 | 0.0771 | 0.1150 | 0.1721 | 0.2292 | 10% |
| K–Po | 3.460 | 1 | 0.0043 | 0.0071 | 0.0125 | 0.0183 | 0.0271 | 0.0359 | 74% |
| K–Po | 3.525 | 1 | 0.0054 | 0.0102 | 0.0187 | 0.0275 | 0.0409 | 0.0543 | 67% |
| K–Po | 3.565 | 1 | 0.0056 | 0.0104 | 0.0190 | 0.0280 | 0.0417 | 0.0554 | 75% |
| K–Po | 3.580 | 1 | 0.0071 | 0.0185 | 0.0352 | 0.0523 | 0.0781 | 0.1039 | 84% |
| K–Po | 3.599 | 1 | 0.0055 | 0.0100 | 0.0182 | 0.0268 | 0.0398 | 0.0529 | 77% |
| K–Po | 3.656 | 1 | 0.0060 | 0.0121 | 0.0224 | 0.0332 | 0.0494 | 0.0657 | 63% |
| K–Po | 3.665 | 1 | 0.0060 | 0.0124 | 0.0231 | 0.0341 | 0.0508 | 0.0676 | 67% |
| K–Po | 3.674 | 1 | 0.0062 | 0.0125 | 0.0232 | 0.0343 | 0.0511 | 0.0680 | 64% |
| K–Po | 3.687 | 1 | 0.0060 | 0.0124 | 0.0231 | 0.0342 | 0.0509 | 0.0677 | 58% |
| K–Po | 3.714 | 1 | 0.0056 | 0.0124 | 0.0232 | 0.0342 | 0.0510 | 0.0679 | 57% |
| K–Po | 3.738 | 1 | 0.0071 | 0.0179 | 0.0340 | 0.0504 | 0.0753 | 0.1003 | 44% |
| K–Po | 3.741 | 1 | 0.0077 | 0.0188 | 0.0358 | 0.0532 | 0.0795 | 0.1058 | 46% |
| K–Po | 3.770 | 1 | 0.0064 | 0.0144 | 0.0271 | 0.0401 | 0.0598 | 0.0796 | 57% |
| K–Po | 3.791 | 1 | 0.0102 | 0.0286 | 0.0554 | 0.0826 | 0.1235 | 0.1645 | 49% |
| K–Po | 3.792 | 1 | 0.0063 | 0.0141 | 0.0264 | 0.0391 | 0.0583 | 0.0775 | 49% |
| K–Po | 3.795 | 1 | 0.0067 | 0.0162 | 0.0306 | 0.0454 | 0.0677 | 0.0902 | 60% |
| K–Po | 3.801 | 1 | 0.0089 | 0.0229 | 0.0440 | 0.0655 | 0.0979 | 0.1303 | 71% |
| K–Po | 3.805 | 1 | 0.0068 | 0.0155 | 0.0292 | 0.0433 | 0.0646 | 0.0860 | 51% |
| K–Po | 3.826 | 1 | 0.0082 | 0.0218 | 0.0419 | 0.0623 | 0.0932 | 0.1241 | 62% |
| K–Po | 3.826 | 1 | 0.0081 | 0.0202 | 0.0385 | 0.0573 | 0.0856 | 0.1140 | 51% |
| K–Po | 3.828 | 1 | 0.0074 | 0.0171 | 0.0324 | 0.0481 | 0.0717 | 0.0955 | 51% |
| K–Po | 3.883 | 1 | 0.0083 | 0.0240 | 0.0462 | 0.0688 | 0.1029 | 0.1371 | 44% |
| K–Po | 3.884 | 1 | 0.0088 | 0.0262 | 0.0506 | 0.0754 | 0.1128 | 0.1503 | 37% |
| K–Po | 3.999 | 1 | 0.0105 | 0.0321 | 0.0623 | 0.0930 | 0.1392 | 0.1854 | 32% |
| K–Po | 4.011 | 1 | 0.0106 | 0.0315 | 0.0613 | 0.0914 | 0.1367 | 0.1822 | 29% |
| K–Po | 4.019 | 1 | 0.0113 | 0.0377 | 0.0735 | 0.1098 | 0.1644 | 0.2190 | 37% |
| K–Po | 4.066 | 1 | 0.0119 | 0.0376 | 0.0733 | 0.1094 | 0.1638 | 0.2183 | 17% |
| K–Po | 4.104 | 1 | 0.0123 | 0.0420 | 0.0822 | 0.1228 | 0.1839 | 0.2450 | 5% |
| K–Po | 4.183 | 1 | 0.0098 | 0.0280 | 0.0542 | 0.0807 | 0.1207 | 0.1608 | 19% |
| K–Po | 4.324 | 1 | 0.0125 | 0.0405 | 0.0792 | 0.1183 | 0.1771 | 0.2359 | 6% |
| As–As | 2.427 | 1 | 0.0021 | 0.0024 | 0.0035 | 0.0048 | 0.0069 | 0.0090 | 94% |
| As–As | 2.465 | 1 | 0.0022 | 0.0024 | 0.0035 | 0.0049 | 0.0070 | 0.0092 | 93% |
| Po–As | 2.697 | 1 | 0.0019 | 0.0025 | 0.0041 | 0.0058 | 0.0085 | 0.0112 | 94% |
| Po–As | 2.716 | 1 | 0.0019 | 0.0025 | 0.0040 | 0.0058 | 0.0084 | 0.0112 | 93% |
| Po–As | 2.722 | 1 | 0.0019 | 0.0024 | 0.0037 | 0.0053 | 0.0077 | 0.0102 | 91% |
| Po–As | 2.728 | 1 | 0.0019 | 0.0025 | 0.0040 | 0.0057 | 0.0084 | 0.0111 | 94% |
| Po–As | 2.731 | 1 | 0.0020 | 0.0026 | 0.0042 | 0.0060 | 0.0089 | 0.0117 | 94% |
| Po–As | 2.765 | 1 | 0.0021 | 0.0029 | 0.0049 | 0.0070 | 0.0103 | 0.0137 | 94% |
| Po–As | 2.852 | 1 | 0.0027 | 0.0045 | 0.0080 | 0.0117 | 0.0173 | 0.0230 | 80% |
| Po–As | 2.876 | 1 | 0.0028 | 0.0047 | 0.0084 | 0.0123 | 0.0183 | 0.0243 | 78% |
| Po–Po | 2.999 | 1 | 0.0016 | 0.0028 | 0.0051 | 0.0075 | 0.0112 | 0.0148 | 91% |
| Po–Po | 3.079 | 1 | 0.0018 | 0.0035 | 0.0064 | 0.0094 | 0.0140 | 0.0186 | 83% |
| Po–Po | 3.101 | 1 | 0.0020 | 0.0042 | 0.0079 | 0.0116 | 0.0173 | 0.0231 | 83% |
| Po–Po | 3.150 | 1 | 0.0024 | 0.0055 | 0.0105 | 0.0155 | 0.0232 | 0.0309 | 86% |
| Po–Po | 3.172 | 1 | 0.0022 | 0.0049 | 0.0092 | 0.0136 | 0.0202 | 0.0269 | 79% |
| Po–Po | 3.184 | 1 | 0.0032 | 0.0093 | 0.0180 | 0.0268 | 0.0401 | 0.0534 | 71% |
| Po–Po | 3.215 | 1 | 0.0030 | 0.0083 | 0.0160 | 0.0238 | 0.0357 | 0.0475 | 75% |
| Po–Po | 3.238 | 1 | 0.0028 | 0.0074 | 0.0142 | 0.0211 | 0.0315 | 0.0420 | 79% |
| Po–Po | 3.326 | 1 | 0.0033 | 0.0094 | 0.0182 | 0.0272 | 0.0407 | 0.0542 | 59% |
| Po–Po | 3.361 | 1 | 0.0039 | 0.0123 | 0.0240 | 0.0359 | 0.0538 | 0.0716 | 44% |
| Po–Po | 3.369 | 1 | 0.0031 | 0.0088 | 0.0171 | 0.0255 | 0.0382 | 0.0509 | 60% |
| Po–Po | 3.389 | 1 | 0.0035 | 0.0103 | 0.0200 | 0.0299 | 0.0447 | 0.0596 | 49% |
| Po–Po | 3.391 | 1 | 0.0028 | 0.0073 | 0.0140 | 0.0208 | 0.0311 | 0.0414 | 69% |
| Po–Po | 3.523 | 1 | 0.0044 | 0.0149 | 0.0293 | 0.0438 | 0.0656 | 0.0874 | 52% |
| Po–Po | 3.554 | 1 | 0.0045 | 0.0149 | 0.0292 | 0.0437 | 0.0654 | 0.0871 | 31% |
| Po–Po | 3.555 | 1 | 0.0045 | 0.0150 | 0.0293 | 0.0438 | 0.0656 | 0.0875 | 34% |
| Po–Po | 3.789 | 1 | 0.0044 | 0.0147 | 0.0289 | 0.0432 | 0.0647 | 0.0862 | 38% |

Where a shell is narrow, a measurement sees its thermal σ² and the static variance of its lengths added together. By kind, and split at any gap of over 0.2 Å, these are:

| Pair | Contacts in the primitive cell | Mean length (Å) | Static variance (Å²) | Thermal σ² at 20 K (Å²) | At 300 K | Range of lengths (Å) | Range of σ² at 300 K |
| --- | --- | --- | --- | --- | --- | --- | --- |
| K–As from 3.33 Å | 5 | 3.590 | 0.0383 | 0.0093 | 0.0706 | 3.329 to 3.874 | 0.0270 to 0.1339 |
| K–As from 4.12 Å | 2 | 4.218 | 0.0086 | 0.0102 | 0.0787 | 4.125 to 4.311 | 0.0423 to 0.1150 |
| K–Po | 30 | 3.810 | 0.0383 | 0.0079 | 0.0593 | 3.460 to 4.324 | 0.0183 to 0.1228 |
| As–As | 2 | 2.446 | 0.0004 | 0.0021 | 0.0048 | 2.427 to 2.465 | 0.0048 to 0.0049 |
| Po–As | 8 | 2.761 | 0.0039 | 0.0021 | 0.0075 | 2.697 to 2.876 | 0.0053 to 0.0123 |
| Po–Po from 3.00 Å | 16 | 3.288 | 0.0278 | 0.0031 | 0.0250 | 2.999 to 3.555 | 0.0075 to 0.0438 |
| Po–Po from 3.79 Å | 1 | 3.789 | 0.0000 | 0.0044 | 0.0432 | 3.789 to 3.789 | 0.0432 to 0.0432 |

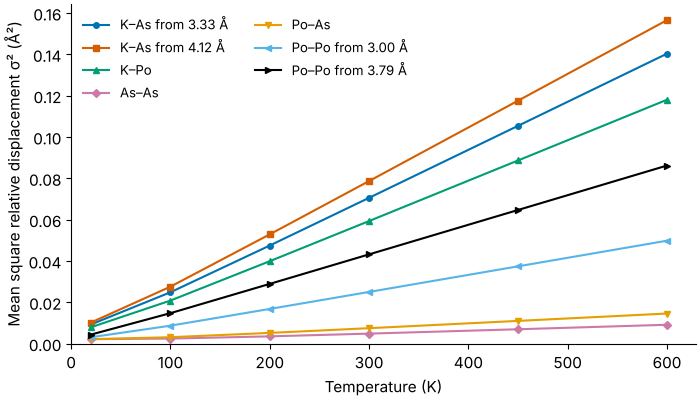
The mean σ² of each kind of near contact in S227. A stiff bond has a small value that rises slowly.

#### Pair distribution

Every pair within 13.5 Å adds a Gaussian of variance σ² at its distance. With ρᵢⱼ(r) the pairs of two elements per Å and per atom, each counted from both of its atoms, ρ the atoms per Å³ and w an element's weight, G(r) = Σ wᵢ·wⱼ·ρᵢⱼ(r)/(⟨w⟩²·r) − 4πr·ρ. Here ρ = 1/40.510. For X-rays w is taken as the atomic number. At 300 K, in 1/Å²:

| r (Å) | X-rays |
| --- | --- |
| 1.20 | −0.37 |
| 1.30 | −0.40 |
| 1.40 | −0.43 |
| 1.50 | −0.47 |
| 1.60 | −0.50 |
| 1.70 | −0.53 |
| 1.80 | −0.56 |
| 1.90 | −0.59 |
| 2.00 | −0.62 |
| 2.10 | −0.65 |
| 2.20 | −0.68 |
| 2.30 | −0.70 |
| 2.40 | −0.63 |
| 2.50 | −0.66 |
| 2.60 | −0.54 |
| 2.70 | 0.04 |
| 2.80 | −0.13 |
| 2.90 | −0.26 |
| 3.00 | 0.25 |
| 3.10 | 0.67 |
| 3.20 | 0.72 |
| 3.30 | 0.62 |
| 3.40 | 0.50 |
| 3.50 | 0.35 |
| 3.60 | 0.20 |
| 3.70 | 0.09 |
| 3.80 | 0.04 |
| 3.90 | 0.06 |
| 4.00 | 0.16 |
| 4.10 | 0.28 |
| 4.20 | 0.30 |
| 4.30 | 0.21 |
| 4.40 | 0.05 |
| 4.50 | −0.10 |
| 4.60 | −0.22 |
| 4.70 | −0.30 |
| 4.80 | −0.36 |
| 4.90 | −0.42 |
| 5.00 | −0.48 |
| 5.10 | −0.53 |
| 5.20 | −0.55 |
| 5.30 | −0.54 |
| 5.40 | −0.49 |
| 5.50 | −0.43 |
| 5.60 | −0.36 |
| 5.70 | −0.29 |
| 5.80 | −0.23 |
| 5.90 | −0.13 |
| 6.00 | 0.02 |
| 6.10 | 0.26 |
| 6.20 | 0.52 |
| 6.30 | 0.74 |
| 6.40 | 0.82 |
| 6.50 | 0.70 |
| 6.60 | 0.49 |
| 6.70 | 0.33 |
| 6.80 | 0.24 |
| 6.90 | 0.17 |
| 7.00 | 0.11 |
| 7.10 | 0.05 |
| 7.20 | 0.00 |
| 7.30 | −0.04 |
| 7.40 | −0.05 |
| 7.50 | 0.00 |
| 7.60 | 0.09 |
| 7.70 | 0.22 |
| 7.80 | 0.33 |
| 7.90 | 0.37 |
| 8.00 | 0.33 |

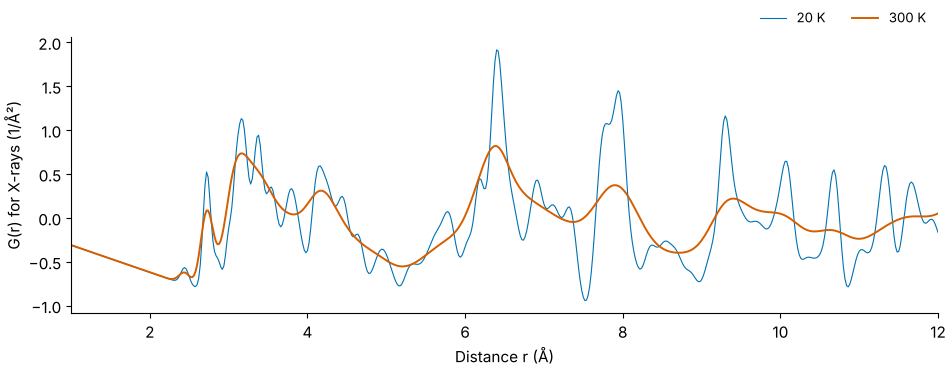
The reduced pair distribution function of S227 at 20 and 300 K, weighted for X-rays. The peaks' widths come from harmonic vibration alone, with no instrument's blur.

#### Kinetic energies and isotopes

An atom's kinetic energy K is half of its share of every mode's energy, and its mean force constant is its mass times its mean square angular frequency. K exceeds the classical 3kT/2 by an amount that, when hot, goes as the force constant over the mass, so among one element's sites the stiffest draws the heavy isotopes most. Modes too soft to count elsewhere are given their classical energy here. For a nominal isotope one unit heavier than the element's mean mass m, whether or not it has one, ln β = (K/kT − 3/2)/(m + 1), to first order in the mass. For the first site below at 300 K that is (39.407/25.852 − 1.5)/(39.10 + 1) = 0.61×10⁻³. Between two phases at equilibrium the difference of their 1000 ln β is the vibrational part of the fractionation, per thousand. In the heaviest elements the nucleus's size matters more.

| Element | Atoms | Nearest neighbour (Å) | K at 20 K (meV) | K at 300 K | K at 600 K | Force constant (N/m) | 1000 ln β at 300 K | At 600 K |
| --- | --- | --- | --- | --- | --- | --- | --- | --- |
| K | 1 | 3.450 | 8.344 | 39.407 | 77.871 | 20 | 0.61 | 0.15 |
| K | 1 | 3.329 | 9.372 | 39.599 | 77.968 | 26 | 0.79 | 0.20 |
| K | 1 | 3.565 | 8.461 | 39.430 | 77.883 | 20 | 0.63 | 0.16 |
| K | 1 | 3.739 | 6.274 | 39.123 | 77.729 | 11 | 0.33 | 0.08 |
| As | 1 | 2.427 | 12.373 | 40.362 | 78.356 | 95 | 0.81 | 0.20 |
| As | 1 | 2.427 | 12.150 | 40.301 | 78.325 | 92 | 0.78 | 0.20 |
| As | 1 | 2.465 | 12.519 | 40.368 | 78.358 | 96 | 0.81 | 0.20 |
| As | 1 | 2.465 | 12.972 | 40.467 | 78.408 | 102 | 0.86 | 0.22 |
| Po | 1 | 3.101 | 5.389 | 39.039 | 77.687 | 43 | not calculated | not calculated |
| Po | 1 | 2.728 | 5.417 | 39.085 | 77.710 | 51 | not calculated | not calculated |
| Po | 1 | 2.876 | 5.759 | 39.095 | 77.715 | 53 | not calculated | not calculated |
| Po | 1 | 2.999 | 5.551 | 39.080 | 77.707 | 50 | not calculated | not calculated |
| Po | 1 | 2.731 | 5.603 | 39.102 | 77.719 | 54 | not calculated | not calculated |
| Po | 1 | 2.697 | 5.369 | 39.087 | 77.711 | 51 | not calculated | not calculated |
| Po | 1 | 3.079 | 5.584 | 39.064 | 77.699 | 47 | not calculated | not calculated |
| Po | 1 | 2.716 | 5.395 | 39.082 | 77.709 | 51 | not calculated | not calculated |
| Po | 1 | 2.852 | 5.711 | 39.086 | 77.710 | 51 | not calculated | not calculated |
| Po | 1 | 3.150 | 5.580 | 39.063 | 77.699 | 47 | not calculated | not calculated |
| Po | 1 | 2.765 | 5.723 | 39.106 | 77.720 | 55 | not calculated | not calculated |
| Po | 1 | 2.722 | 6.230 | 39.193 | 77.764 | 69 | not calculated | not calculated |

### Limits

As a test, six supercells were drawn from the harmonic phonons' own distribution of displacements, with zero-point motion. This is the rms force that the harmonic constants miss in them, as a share of the whole, at the first of 100, 300 and 600 K where it passes 40%. A large share need not shift an element's mean frequency much.

| T (K) | All atoms of S227 | K | As | Po |
| --- | --- | --- | --- | --- |
| 300 | 41% | 45% | 34% | 44% |

The motion is harmonic, so the peaks are symmetric. These values have no error bar of their own. For these phonons DFT's structure of S227 was relaxed afresh in PET-MAD, which changed it by 4.4% in volume and up to 1.21 Å in an atom's place. The phonons are those of the result, which can differ from the search's structure too. With the force constants interpolated between the supercell's own wave vectors, S227 has imaginary modes down to 0.47i THz, which are left out of any sum that meets them. At q = (0, 0, −1/2) in the conventional cell's reciprocal axes, interpolation gives 0.47i THz, and a supercell that holds that wave vector gives 0.22 THz. So that mode is an artefact of the interpolation. False softness tends to overstate the atoms' thermal motion, and makes other values that hang on the lowest modes less sure. In S227 41% of the rms force at 300 K isn't harmonic, so its values at that temperature and above are rough. No separate long-range electric term is added to the phonons, so the splitting of longitudinal from transverse optical modes is missing at Γ and rough near it. The K–As shell has no clear end, as the next distance after 4.311 Å is 4.598 Å. The K–Po shell has no clear end, as the next distance after 4.324 Å is 4.637 Å. No neutron scattering length is tabulated for Po in pymatgen, so no G(r) is given for neutrons.
